# Simulated properties of Cs6KTlZn6Au4Cl24, polymorph S8

The nominal charges in Cs6KTlZn6Au4Cl24 are Cs +1, K +1, Tl +1, Zn +2, Au +1 and Cl -1. A structure search gave the polymorphs and their orderings their names. “The learned potential” is the interatomic potential of that search. These logs supplement a report on the compound, whose other calculations supply the inputs that aren't derived here.

S8, an ordered state, as relaxed in r²SCAN+rVV10 with no U, in fractional coordinates:
P1; a 9.543, b 9.835, c 13.955, α 82.6, β 76.1, γ 89.6
Cs 0.721 0.034 0.688
Cs 0.050 0.827 0.954
Cs 0.182 0.977 0.295
Cs 0.982 0.480 0.594
Cs 0.442 0.432 0.345
Cs 0.462 0.525 0.711
K 0.777 0.233 0.005
Tl 0.101 0.383 0.139
Zn 0.502 0.850 0.022
Zn 0.842 0.257 0.394
Zn 0.180 0.148 0.689
Zn 0.615 0.916 0.421
Zn 0.358 0.180 0.901
Zn 0.244 0.813 0.588
Au 0.788 0.603 0.881
Au 0.731 0.894 0.174
Au 0.442 0.491 0.033
Au 0.890 0.689 0.287
Cl 0.755 0.688 0.728
Cl 0.254 0.706 0.454
Cl 0.147 0.687 0.732
Cl 0.965 0.192 0.783
Cl 0.833 0.533 0.033
Cl 0.520 0.767 0.180
Cl 0.407 0.696 0.941
Cl 0.712 0.940 0.935
Cl 0.190 0.338 0.913
Cl 0.582 0.268 0.851
Cl 0.460 0.290 0.130
Cl 0.322 0.011 0.038
Cl 0.081 0.302 0.376
Cl 0.698 0.331 0.528
Cl 0.784 0.338 0.253
Cl 0.116 0.679 0.187
Cl 0.499 0.061 0.338
Cl 0.932 0.034 0.142
Cl 0.830 0.013 0.430
Cl 0.672 0.689 0.404
Cl 0.482 0.870 0.586
Cl 0.324 0.036 0.785
Cl 0.121 0.012 0.577
Cl 0.302 0.324 0.591
Cs has 7 to 9 Cl at 3.31–3.97 Å; K has 6 Cl at 3.09–3.26 Å; Tl has 6 Cl at 3.07–3.52 Å; Zn has 4 Cl at 2.18–2.39 Å; Au has 2 Cl at 2.27–2.35 Å.
By those neighbours, the Cs polyhedra share corners, edges and faces with one another and form a three-dimensional network; no two K share an anion; no two Tl share an anion; the Zn polyhedra share corners with one another and form isolated groups; no two Au share an anion. All the bonds between cations and anions together form a three-dimensional network.

A calculation below may use another cell or other axes, or relax the structure again.

## Thermal expansion and heat capacity of polymorph S8

The phonons here are calculated in the learned interatomic potential that was used for the structure search.

A harmonic crystal doesn't expand. A real one does because its frequencies change with strain, so that straining it can lower the phonons' free energy at the cost of some elastic energy. Two routes are taken. The first expands to first order about the static structure, which gives every direction. The second finds the least of the free energy over several volumes, which also gives the bulk modulus against temperature, but it keeps the static shape of the cell at each volume. Neither includes the change of frequency that the phonons' own amplitudes bring.

### Polymorph S8

The structure (P1, 42 atoms) was taken from DFT and relaxed again in the learned potential, since phonons need a structure at rest in the forces that are used. Its volume went from 30.015 to 30.211 Å³ per atom, a change of 0.7%, and the furthest that an atom moved within the cell was 0.110 Å. The conventional cell is then a = 9.553, b = 9.859 and c = 13.982 Å, with α = 83.1°, β = 76.1° and γ = 89.5°.

The force constants come from moving each of the 42 atoms of the primitive cell by ±0.02 Å along three axes, in a supercell of 210 atoms whose shortest repeat is 18.7 Å. On a mesh of 8×8×6 wave vectors, which avoids Γ, the frequencies reach 10.74 THz and average 4.01 THz. The lowest is 0.02 THz, so none on this mesh is imaginary.

The mesh's modes are spread as follows, per atom of the crystal. Each mode is divided among the elements by their shares of its kinetic energy.

| Frequency (THz) | All | Cl | K | Zn | Cs | Au | Tl |
| --- | --- | --- | --- | --- | --- | --- | --- |
| 0.00 to 0.36 | 0.0272 | 0.0073 | 0.0004 | 0.0029 | 0.0076 | 0.0065 | 0.0024 |
| 0.36 to 0.72 | 0.1558 | 0.0388 | 0.0020 | 0.0120 | 0.0400 | 0.0473 | 0.0157 |
| 0.72 to 1.07 | 0.2328 | 0.0539 | 0.0023 | 0.0170 | 0.0709 | 0.0661 | 0.0227 |
| 1.07 to 1.43 | 0.2458 | 0.0523 | 0.0029 | 0.0211 | 0.0951 | 0.0599 | 0.0146 |
| 1.43 to 1.79 | 0.1912 | 0.0509 | 0.0051 | 0.0251 | 0.0665 | 0.0365 | 0.0071 |
| 1.79 to 2.15 | 0.1964 | 0.0810 | 0.0072 | 0.0382 | 0.0516 | 0.0161 | 0.0024 |
| 2.15 to 2.51 | 0.2039 | 0.1022 | 0.0099 | 0.0461 | 0.0336 | 0.0094 | 0.0027 |
| 2.51 to 2.86 | 0.2082 | 0.1338 | 0.0099 | 0.0334 | 0.0243 | 0.0058 | 0.0010 |
| 2.86 to 3.22 | 0.1298 | 0.0866 | 0.0076 | 0.0196 | 0.0120 | 0.0033 | 0.0007 |
| 3.22 to 3.58 | 0.1665 | 0.1260 | 0.0029 | 0.0248 | 0.0079 | 0.0044 | 0.0005 |
| 3.58 to 3.94 | 0.1596 | 0.1296 | 0.0042 | 0.0161 | 0.0062 | 0.0030 | 0.0004 |
| 3.94 to 4.30 | 0.1796 | 0.1456 | 0.0078 | 0.0160 | 0.0074 | 0.0021 | 0.0006 |
| 4.30 to 4.65 | 0.0699 | 0.0582 | 0.0023 | 0.0051 | 0.0035 | 0.0006 | 0.0002 |
| 4.65 to 5.01 | 0.0714 | 0.0588 | 0.0067 | 0.0032 | 0.0018 | 0.0006 | 0.0003 |
| 6.09 to 6.44 | 0.0238 | 0.0178 | 0.0000 | 0.0059 | 0.0000 | 0.0000 | 0.0000 |
| 6.44 to 6.80 | 0.0238 | 0.0178 | 0.0000 | 0.0059 | 0.0000 | 0.0000 | 0.0000 |
| 6.80 to 7.16 | 0.0476 | 0.0363 | 0.0000 | 0.0113 | 0.0000 | 0.0000 | 0.0000 |
| 7.16 to 7.52 | 0.0609 | 0.0461 | 0.0000 | 0.0144 | 0.0000 | 0.0003 | 0.0000 |
| 7.52 to 7.87 | 0.0530 | 0.0410 | 0.0000 | 0.0116 | 0.0000 | 0.0002 | 0.0000 |
| 7.87 to 8.23 | 0.0290 | 0.0232 | 0.0000 | 0.0056 | 0.0000 | 0.0002 | 0.0000 |
| 8.23 to 8.59 | 0.0709 | 0.0565 | 0.0000 | 0.0141 | 0.0000 | 0.0003 | 0.0000 |
| 8.59 to 8.95 | 0.0481 | 0.0415 | 0.0000 | 0.0057 | 0.0000 | 0.0009 | 0.0000 |
| 8.95 to 9.31 | 0.0490 | 0.0389 | 0.0000 | 0.0101 | 0.0000 | 0.0000 | 0.0000 |
| 9.31 to 9.66 | 0.1177 | 0.1005 | 0.0000 | 0.0162 | 0.0000 | 0.0010 | 0.0000 |
| 9.66 to 10.02 | 0.0992 | 0.0713 | 0.0000 | 0.0228 | 0.0000 | 0.0050 | 0.0000 |
| 10.02 to 10.38 | 0.0673 | 0.0463 | 0.0000 | 0.0151 | 0.0000 | 0.0059 | 0.0000 |
| 10.38 to 10.74 | 0.0716 | 0.0520 | 0.0000 | 0.0093 | 0.0000 | 0.0102 | 0.0000 |

#### Heat capacity and entropy

With x = hν/kT, a mode adds k·x²eˣ/(eˣ − 1)² to the heat capacity, k[x/(eˣ − 1) − ln(1 − e⁻ˣ)] to the entropy, and hν/2 + kT ln(1 − e⁻ˣ) to the free energy. These are averaged over the mesh, and given per atom. The mean square frequency is 25.54 THz², which corresponds to a Debye temperature of (h/k)·√(5⟨ν²⟩/3) = 313 K.

| T (K) | Free energy (meV) | Energy (meV) | Entropy (k) | Cv (k) | Cv (J/(g K)) |
| --- | --- | --- | --- | --- | --- |
| 0 | 24.87 | 24.87 | 0.0000 | 0.0000 | 0.0000 |
| 30 | 24.23 | 25.94 | 0.6609 | 0.9529 | 0.1083 |
| 40 | 23.52 | 26.89 | 0.9772 | 1.2492 | 0.1420 |
| 50 | 22.55 | 28.07 | 1.2823 | 1.4853 | 0.1689 |
| 75 | 19.02 | 31.75 | 1.9698 | 1.9021 | 0.2162 |
| 100 | 14.13 | 36.17 | 2.5576 | 2.1811 | 0.2479 |
| 125 | 8.06 | 41.09 | 3.0666 | 2.3777 | 0.2703 |
| 150 | 0.96 | 46.37 | 3.5133 | 2.5179 | 0.2862 |
| 200 | −15.85 | 57.64 | 4.2642 | 2.6931 | 0.3061 |
| 250 | −35.59 | 69.47 | 4.8766 | 2.7906 | 0.3172 |
| 300 | −57.74 | 81.63 | 5.3910 | 2.8490 | 0.3239 |
| 350 | −81.94 | 93.99 | 5.8331 | 2.8863 | 0.3281 |
| 400 | −107.92 | 106.49 | 6.2203 | 2.9114 | 0.3310 |
| 450 | −135.48 | 119.07 | 6.5643 | 2.9291 | 0.3330 |
| 500 | −164.44 | 131.72 | 6.8736 | 2.9419 | 0.3344 |
| 600 | −226.06 | 157.15 | 7.4116 | 2.9589 | 0.3364 |
| 700 | −291.95 | 182.70 | 7.8686 | 2.9694 | 0.3376 |
| 800 | −361.50 | 208.32 | 8.2655 | 2.9762 | 0.3383 |
| 900 | −434.27 | 233.98 | 8.6164 | 2.9809 | 0.3389 |
| 1000 | −509.89 | 259.69 | 8.9306 | 2.9843 | 0.3393 |

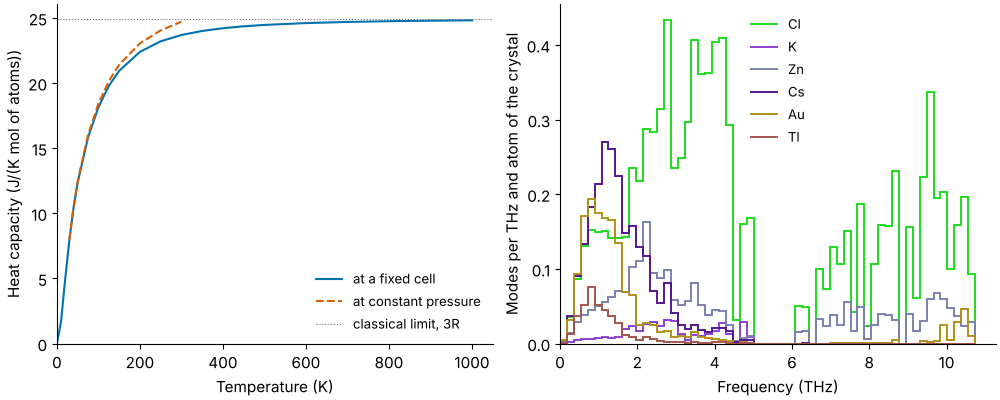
The lattice's heat capacity in S8 (left), and the density of the phonons from which it comes, divided among the elements by their shares of each mode's kinetic energy (right). The curve at constant pressure ends before the strain from warming passes 1.7% in the mean or 3% in one direction.

#### Stiffness

The cell was strained by ±0.6% in each of the six Voigt directions, with shears as engineering strains, and its atoms were relaxed each time. x, y and z are the Cartesian axes in which the conventional cell's unit vectors are a = (1.000, 0.000, 0.000), b = (0.009, 1.000, 0.000), c = (0.239, 0.118, 0.964). Stresses are in GPa, and positive in tension.

| Strain | xx | yy | zz | yz | xz | xy | Energy (meV/atom) | Largest shift (Å) |
| --- | --- | --- | --- | --- | --- | --- | --- | --- |
| +xx | 0.123 | 0.052 | 0.050 | 0.007 | −0.001 | 0.015 | 0.070 | 0.035 |
| −xx | −0.133 | −0.054 | −0.053 | −0.007 | 0.002 | −0.015 | 0.076 | 0.029 |
| +yy | 0.052 | 0.105 | 0.060 | 0.003 | 0.004 | 0.007 | 0.063 | 0.023 |
| −yy | −0.054 | −0.110 | −0.064 | −0.003 | −0.004 | −0.007 | 0.064 | 0.023 |
| +zz | 0.050 | 0.060 | 0.108 | 0.009 | −0.010 | −0.006 | 0.064 | 0.028 |
| −zz | −0.053 | −0.065 | −0.113 | −0.009 | 0.011 | 0.008 | 0.066 | 0.029 |
| +yz | 0.006 | 0.002 | 0.008 | 0.028 | −0.005 | 0.004 | 0.018 | 0.018 |
| −yz | −0.007 | −0.003 | −0.010 | −0.028 | 0.005 | −0.003 | 0.018 | 0.018 |
| +xz | −0.002 | 0.004 | −0.010 | −0.005 | 0.025 | 0.003 | 0.016 | 0.026 |
| −xz | 0.000 | −0.004 | 0.010 | 0.005 | −0.025 | −0.003 | 0.014 | 0.026 |
| +xy | 0.014 | 0.007 | −0.007 | 0.003 | 0.003 | 0.026 | 0.017 | 0.022 |
| −xy | −0.015 | −0.006 | 0.007 | −0.004 | −0.003 | −0.025 | 0.015 | 0.030 |

Each column of the stiffness is the difference between two such stresses over 0.012. So C₁₁ = (0.123 − (−0.133))/0.012 = 21.3 GPa. Making the matrix symmetric and giving it the relaxed structure's symmetry changes no entry by more than 0.1 GPa.

| C (GPa) | xx | yy | zz | yz | xz | xy |
| --- | --- | --- | --- | --- | --- | --- |
| xx | 21.3 | 8.8 | 8.6 | 1.1 | −0.2 | 2.4 |
| yy | 8.8 | 18.0 | 10.4 | 0.5 | 0.7 | 1.1 |
| zz | 8.6 | 10.4 | 18.4 | 1.5 | −1.7 | −1.2 |
| yz | 1.1 | 0.5 | 1.5 | 4.7 | −0.8 | 0.6 |
| xz | −0.2 | 0.7 | −1.7 | −0.8 | 4.2 | 0.5 |
| xy | 2.4 | 1.1 | −1.2 | 0.6 | 0.5 | 4.3 |

Its least eigenvalue is 2.9 GPa, so it resists every strain. Its inverse is the compliance S, and one over the sum of S's upper left nine entries is the static bulk modulus under even pressure, 12.2 GPa.

#### Grüneisen parameters

The force constants were calculated again in each of the twelve strained cells. A mode with eigenvector e and angular frequency ω then has γᵢ = −⟨e|∂D/∂εᵢ|e⟩/(2ω²) = −∂ln ω/∂εᵢ, where D is the dynamical matrix, and its volume parameter is the mean of γ along x, y and z. The optical modes at Γ are these. Modes within 0.005 THz share their mean. No separate long-range electric term is added to the phonons, so the splitting of longitudinal from transverse optical modes is missing at Γ and rough near it.

| Mode | THz | Mostly | γ xx | γ yy | γ zz | γ volume |
| --- | --- | --- | --- | --- | --- | --- |
| 4 | 0.46 | Cs 40% | 4.54 | −2.65 | −9.38 | −2.50 |
| 5 | 0.54 | Au 45% | 1.76 | −0.67 | −2.48 | −0.46 |
| 6 | 0.56 | Cs 33% | 5.17 | −3.17 | −5.20 | −1.07 |
| 7 | 0.62 | Cs 38% | 2.10 | 2.57 | 1.53 | 2.07 |
| 8 | 0.70 | Au 28% | 1.77 | 2.95 | 1.79 | 2.17 |
| 9 | 0.72 | Au 38% | 1.18 | 0.78 | −0.64 | 0.44 |
| 10 | 0.74 | Au 30% | 1.07 | 0.19 | 0.37 | 0.54 |
| 11 | 0.79 | Au 30% | 0.55 | 1.30 | −0.07 | 0.59 |
| 12 | 0.85 | Cs 38% | 1.48 | 2.30 | 2.19 | 1.99 |
| 13 | 0.86 | Cs 38% | 1.18 | 1.72 | 2.26 | 1.72 |
| 14 | 0.91 | Au 33% | 0.89 | 1.16 | 1.04 | 1.03 |
| 15 | 0.95 | Au 38% | 1.58 | 1.59 | 1.57 | 1.58 |
| 16 | 0.98 | Au 33% | 1.89 | 0.86 | 1.64 | 1.46 |
| 17 | 1.01 | Cs 36% | 2.59 | 1.93 | 1.59 | 2.04 |
| 18 | 1.08 | Cs 41% | 2.13 | 0.96 | 1.48 | 1.52 |
| 19 | 1.12 | Cs 43% | 2.28 | 0.44 | 0.36 | 1.03 |
| 20 | 1.13 | Cs 41% | 1.88 | 1.50 | 1.75 | 1.71 |
| 21 | 1.20 | Cs 34% | 1.97 | 1.70 | 1.42 | 1.70 |
| 22 | 1.25 | Cs 53% | 1.50 | 2.12 | 1.52 | 1.71 |
| 23 | 1.27 | Cs 37% | 1.64 | 1.02 | 1.17 | 1.28 |
| 24 | 1.29 | Au 40% | 1.60 | 1.02 | 0.82 | 1.14 |
| 25 | 1.31 | Cs 32% | 1.34 | 0.71 | 1.60 | 1.22 |
| 26 | 1.33 | Cs 38% | 0.51 | 1.45 | 0.72 | 0.89 |
| 27 | 1.37 | Cs 33% | 1.24 | 0.99 | 1.41 | 1.21 |
| 28 | 1.43 | Cs 32% | 1.13 | 1.63 | 1.49 | 1.42 |
| 29 | 1.49 | Cs 56% | 1.33 | 1.34 | 1.70 | 1.46 |
| 30 | 1.51 | Cs 45% | 0.99 | 1.84 | 1.19 | 1.34 |
| 31 | 1.55 | Cs 28% | 1.48 | 1.75 | 2.21 | 1.81 |
| 32 | 1.58 | Cs 36% | 1.29 | 1.89 | 1.42 | 1.53 |
| 33 | 1.61 | Cl 37% | 1.03 | 1.14 | 1.38 | 1.18 |
| 34 | 1.70 | Cl 47% | 0.92 | 3.06 | 2.08 | 2.02 |
| 35 | 1.74 | Cs 36% | 1.79 | 1.57 | 1.37 | 1.58 |
| 36 | 1.76 | Cs 46% | 1.63 | 1.36 | 1.53 | 1.50 |
| 37 | 1.78 | Cl 36% | 2.07 | 1.36 | 1.40 | 1.61 |
| 38 | 1.79 | Cl 34% | 0.92 | 1.46 | 1.54 | 1.31 |
| 39 | 1.87 | Cl 32% | 1.12 | 1.57 | 1.87 | 1.52 |
| 40 | 1.92 | Cl 53% | 1.20 | 1.93 | 1.70 | 1.61 |
| 41 | 1.99 | Cl 41% | 0.88 | 1.52 | 1.26 | 1.22 |
| 42 | 2.02 | Cl 41% | 0.69 | 1.05 | 1.52 | 1.08 |
| 43 | 2.09 | Cl 45% | 1.64 | 1.20 | 1.64 | 1.49 |
| 44 | 2.16 | Cl 34% | 1.62 | 1.25 | 1.31 | 1.39 |
| 45 | 2.20 | Cl 49% | 1.04 | 1.29 | 1.93 | 1.42 |
| 46 | 2.21 | Cl 49% | 1.80 | 1.57 | 1.77 | 1.71 |
| 47 | 2.23 | Cl 47% | 1.54 | 1.23 | 1.64 | 1.47 |
| 48 | 2.29 | Cl 35% | 1.21 | 1.11 | 1.10 | 1.14 |
| 49 | 2.34 | Cl 51% | 1.07 | 1.19 | 1.47 | 1.24 |
| 50 | 2.35 | Cl 55% | 1.09 | 0.99 | 1.88 | 1.32 |
| 51 | 2.41 | Cl 45% | 1.73 | 1.25 | 1.19 | 1.39 |
| 52 | 2.44 | Cl 56% | 1.16 | 1.16 | 1.12 | 1.15 |
| 53 | 2.51 | Cl 66% | 1.40 | 1.36 | 0.92 | 1.23 |
| 54 | 2.55 | Cl 63% | 0.99 | 1.20 | 1.27 | 1.15 |
| 55 | 2.61 | Cl 65% | 1.53 | 1.48 | 0.82 | 1.28 |
| 56 | 2.68 | Cl 63% | 1.10 | 1.28 | 1.09 | 1.16 |
| 57 | 2.71 | Cl 62% | 1.14 | 1.32 | 1.26 | 1.24 |
| 58 | 2.72 | Cl 63% | 1.50 | 1.37 | 1.44 | 1.44 |
| 59 | 2.75 | Cl 79% | 1.06 | 1.85 | 2.15 | 1.69 |
| 60 | 2.80 | Cl 63% | 1.78 | 1.32 | 1.60 | 1.57 |
| 61 | 2.84 | Cl 63% | 1.08 | 1.25 | 1.49 | 1.28 |
| 62 | 2.86 | Cl 52% | 1.90 | 1.29 | 1.06 | 1.42 |
| 63 | 2.97 | Cl 67% | 1.36 | 1.18 | 1.28 | 1.28 |
| 64 | 3.01 | Cl 63% | 1.07 | 1.47 | 1.44 | 1.33 |
| 65 | 3.03 | Cl 62% | 1.36 | 1.42 | 1.25 | 1.34 |
| 66 | 3.19 | Cl 73% | 1.26 | 0.81 | 0.99 | 1.02 |
| 67 | 3.21 | Cl 83% | 0.94 | 2.43 | 0.73 | 1.36 |
| 68 | 3.23 | Cl 82% | 1.04 | 1.25 | 1.42 | 1.24 |
| 69 | 3.33 | Cl 79% | 0.82 | 1.06 | 1.27 | 1.05 |
| 70 | 3.36 | Cl 76% | 0.60 | 1.13 | 1.37 | 1.03 |
| 71 | 3.40 | Cl 69% | 0.56 | 0.80 | 1.27 | 0.88 |
| 72 | 3.45 | Cl 65% | 0.92 | 0.98 | 1.03 | 0.97 |
| 73 | 3.54 | Cl 87% | 0.81 | 0.72 | 1.14 | 0.89 |
| 74 | 3.57 | Cl 79% | 0.53 | 0.93 | 0.85 | 0.77 |
| 75 | 3.60 | Cl 74% | 0.89 | 0.75 | 0.81 | 0.82 |
| 76 | 3.63 | Cl 79% | 1.03 | 0.83 | 0.98 | 0.95 |
| 77 | 3.66 | Cl 74% | 1.07 | 0.49 | 1.08 | 0.88 |
| 78 | 3.72 | Cl 83% | 1.35 | 1.02 | 1.10 | 1.16 |
| 79 | 3.83 | Cl 82% | 0.82 | 0.86 | 1.59 | 1.09 |
| 80 | 3.87 | Cl 83% | 1.02 | 0.87 | 0.95 | 0.94 |
| 81 | 3.96 | Cl 79% | 1.16 | 1.00 | 0.67 | 0.94 |
| 82 | 3.99 | Cl 84% | 1.03 | 1.15 | 1.09 | 1.09 |
| 83 | 4.00 | Cl 82% | 0.88 | 0.87 | 1.02 | 0.92 |
| 84 | 4.11 | Cl 81% | 1.22 | 1.12 | 0.93 | 1.09 |
| 85 | 4.14 | Cl 83% | 0.84 | 1.27 | 1.41 | 1.17 |
| 86 | 4.19 | Cl 81% | 0.83 | 1.12 | 1.37 | 1.11 |
| 87 | 4.23 | Cl 72% | 1.26 | 1.97 | 0.91 | 1.38 |
| 88 | 4.25 | Cl 82% | 0.87 | 0.81 | 0.94 | 0.87 |
| 89 | 4.29 | Cl 82% | 0.75 | 0.92 | 0.90 | 0.86 |
| 90 | 4.31 | Cl 89% | 0.98 | 1.43 | 0.87 | 1.09 |
| 91 | 4.39 | Cl 83% | 1.61 | 1.03 | 0.67 | 1.10 |
| 92 | 4.72 | Cl 76% | 1.01 | 2.06 | 0.78 | 1.28 |
| 93 | 4.80 | Cl 84% | 0.89 | 1.28 | 0.20 | 0.79 |
| 94 | 4.91 | Cl 89% | 1.37 | 1.04 | 0.42 | 0.94 |
| 95 | 6.23 | Cl 76% | 0.75 | 0.97 | 0.79 | 0.84 |
| 96 | 6.67 | Cl 75% | 0.29 | 0.60 | 0.24 | 0.38 |
| 97 | 6.99 | Cl 76% | 0.71 | 0.41 | 0.16 | 0.43 |
| 98 | 7.11 | Cl 77% | 0.35 | 0.39 | 0.55 | 0.43 |
| 99 | 7.25 | Cl 79% | 0.36 | 1.09 | 0.00 | 0.48 |
| 100 | 7.37 | Cl 73% | 0.65 | 0.23 | 0.40 | 0.43 |
| 101 | 7.43 | Cl 73% | 0.47 | 0.30 | 0.40 | 0.39 |
| 102 | 7.75 | Cl 78% | 0.36 | 0.40 | 0.45 | 0.40 |
| 103 | 7.80 | Cl 80% | 0.49 | 0.39 | 0.46 | 0.45 |
| 104 | 8.17 | Cl 81% | 0.31 | 0.23 | 0.33 | 0.29 |
| 105 | 8.25 | Cl 75% | 0.17 | 0.29 | 0.33 | 0.26 |
| 106 | 8.39 | Cl 86% | 0.36 | 0.12 | 0.31 | 0.27 |
| 107 | 8.49 | Cl 74% | 0.59 | 0.21 | 0.32 | 0.37 |
| 108 | 8.61 | Cl 83% | 0.53 | 0.19 | −0.08 | 0.21 |
| 109 | 8.63 | Cl 91% | 0.55 | 0.05 | −0.12 | 0.16 |
| 110 | 9.08 | Cl 79% | 0.25 | 0.30 | 0.39 | 0.31 |
| 111 | 9.11 | Cl 82% | 0.19 | 0.30 | 0.40 | 0.30 |
| 112 | 9.30 | Cl 80% | 0.37 | 0.16 | 0.26 | 0.26 |
| 113 | 9.47 | Cl 94% | −0.15 | 0.04 | 0.05 | −0.02 |
| 114 | 9.55 | Cl 95% | 0.20 | −0.15 | 0.03 | 0.03 |
| 115 | 9.61 | Cl 82% | 0.22 | 0.14 | 0.19 | 0.18 |
| 116 | 9.64 | Cl 77% | 0.45 | 0.18 | 0.24 | 0.29 |
| 117 | 9.68 | Cl 68% | 0.22 | 0.33 | 0.28 | 0.28 |
| 118 | 9.81 | Cl 77% | 0.23 | 0.27 | 0.32 | 0.27 |
| 119 | 9.92 | Cl 74% | 0.41 | 0.07 | 0.12 | 0.20 |
| 120 | 9.96 | Cl 69% | 0.37 | 0.27 | 0.33 | 0.32 |
| 121 | 10.01 | Cl 62% | 0.09 | 0.10 | 0.06 | 0.09 |
| 122 | 10.20 | Cl 68% | 0.23 | 0.21 | 0.30 | 0.24 |
| 123 | 10.23 | Cl 74% | 0.21 | −0.07 | 0.11 | 0.08 |
| 124 | 10.43 | Cl 73% | 0.10 | 0.21 | 0.19 | 0.17 |
| 125 | 10.47 | Cl 74% | 0.03 | 0.18 | 0.06 | 0.09 |
| 126 | 10.67 | Cl 71% | 0.14 | 0.35 | 0.01 | 0.17 |

Over the whole mesh, with the branches numbered by frequency at each wave vector:

| Branch | Range (THz) | Mean γ | Its standard deviation | Heat capacity at 300 K (k) | Mostly |
| --- | --- | --- | --- | --- | --- |
| 1 | 0.02 to 0.43 | 0.32 | 2.95 | 0.958 | Cs 28% |
| 2 | 0.09 to 0.52 | 0.59 | 1.34 | 0.994 | Cs 27% |
| 3 | 0.21 to 0.57 | 0.54 | 1.30 | 1.000 | Au 28% |
| 4 | 0.40 to 0.61 | 0.64 | 0.98 | 0.999 | Au 31% |
| 5 | 0.50 to 0.65 | 0.94 | 0.70 | 0.999 | Au 34% |
| 6 | 0.55 to 0.69 | 0.99 | 0.61 | 0.999 | Au 32% |
| 7 | 0.60 to 0.71 | 1.05 | 0.47 | 0.999 | Au 31% |
| 8 | 0.64 to 0.76 | 1.16 | 0.41 | 0.999 | Au 30% |
| 9 | 0.69 to 0.79 | 1.10 | 0.36 | 0.999 | Au 30% |
| 10 | 0.73 to 0.84 | 1.27 | 0.40 | 0.999 | Au 32% |
| 11 | 0.78 to 0.89 | 1.44 | 0.39 | 0.999 | Au 30% |
| 12 | 0.81 to 0.91 | 1.38 | 0.31 | 0.998 | Au 30% |
| 13 | 0.86 to 0.93 | 1.43 | 0.26 | 0.998 | Cs 29% |
| 14 | 0.89 to 0.97 | 1.56 | 0.27 | 0.998 | Au 30% |
| 15 | 0.92 to 1.00 | 1.58 | 0.24 | 0.998 | Cs 32% |
| 16 | 0.97 to 1.05 | 1.60 | 0.23 | 0.998 | Cs 34% |
| 17 | 1.01 to 1.07 | 1.54 | 0.26 | 0.998 | Cs 37% |
| 18 | 1.04 to 1.10 | 1.57 | 0.28 | 0.998 | Cs 40% |
| 19 | 1.07 to 1.14 | 1.53 | 0.20 | 0.997 | Cs 38% |
| 20 | 1.11 to 1.17 | 1.58 | 0.24 | 0.997 | Cs 39% |
| 21 | 1.15 to 1.21 | 1.55 | 0.21 | 0.997 | Cs 37% |
| 22 | 1.17 to 1.25 | 1.57 | 0.19 | 0.997 | Cs 39% |
| 23 | 1.21 to 1.28 | 1.52 | 0.19 | 0.997 | Cs 38% |
| 24 | 1.25 to 1.32 | 1.47 | 0.20 | 0.997 | Cs 40% |
| 25 | 1.27 to 1.34 | 1.43 | 0.20 | 0.996 | Cs 37% |
| 26 | 1.32 to 1.37 | 1.53 | 0.22 | 0.996 | Cs 40% |
| 27 | 1.34 to 1.41 | 1.41 | 0.17 | 0.996 | Cs 39% |
| 28 | 1.40 to 1.44 | 1.42 | 0.16 | 0.996 | Cs 38% |
| 29 | 1.44 to 1.49 | 1.30 | 0.18 | 0.995 | Cs 36% |
| 30 | 1.46 to 1.52 | 1.35 | 0.21 | 0.995 | Cs 39% |
| 31 | 1.51 to 1.56 | 1.42 | 0.16 | 0.995 | Cs 36% |
| 32 | 1.54 to 1.61 | 1.42 | 0.16 | 0.995 | Cs 37% |
| 33 | 1.57 to 1.65 | 1.35 | 0.16 | 0.994 | Cs 34% |
| 34 | 1.61 to 1.71 | 1.40 | 0.15 | 0.994 | Cs 34% |
| 35 | 1.68 to 1.77 | 1.57 | 0.16 | 0.994 | Cs 32% |
| 36 | 1.73 to 1.82 | 1.54 | 0.16 | 0.993 | Cl 35% |
| 37 | 1.78 to 1.86 | 1.46 | 0.14 | 0.993 | Cl 34% |
| 38 | 1.80 to 1.89 | 1.42 | 0.17 | 0.993 | Cl 34% |
| 39 | 1.86 to 1.93 | 1.47 | 0.18 | 0.992 | Cl 44% |
| 40 | 1.91 to 1.97 | 1.37 | 0.14 | 0.992 | Cl 46% |
| 41 | 1.95 to 2.01 | 1.32 | 0.18 | 0.992 | Cl 44% |
| 42 | 1.99 to 2.05 | 1.33 | 0.16 | 0.991 | Cl 45% |
| 43 | 2.02 to 2.12 | 1.44 | 0.15 | 0.991 | Cl 43% |
| 44 | 2.07 to 2.17 | 1.33 | 0.14 | 0.990 | Cl 41% |
| 45 | 2.12 to 2.20 | 1.37 | 0.13 | 0.990 | Cl 42% |
| 46 | 2.17 to 2.23 | 1.37 | 0.13 | 0.990 | Cl 43% |
| 47 | 2.20 to 2.28 | 1.39 | 0.14 | 0.989 | Cl 45% |
| 48 | 2.24 to 2.31 | 1.49 | 0.13 | 0.989 | Cl 49% |
| 49 | 2.28 to 2.34 | 1.44 | 0.15 | 0.989 | Cl 49% |
| 50 | 2.33 to 2.42 | 1.20 | 0.15 | 0.988 | Cl 53% |
| 51 | 2.37 to 2.46 | 1.21 | 0.13 | 0.988 | Cl 54% |
| 52 | 2.42 to 2.49 | 1.22 | 0.11 | 0.987 | Cl 58% |
| 53 | 2.47 to 2.54 | 1.25 | 0.15 | 0.987 | Cl 59% |
| 54 | 2.52 to 2.59 | 1.24 | 0.15 | 0.986 | Cl 65% |
| 55 | 2.58 to 2.64 | 1.27 | 0.12 | 0.986 | Cl 64% |
| 56 | 2.62 to 2.68 | 1.23 | 0.17 | 0.985 | Cl 63% |
| 57 | 2.67 to 2.71 | 1.23 | 0.13 | 0.985 | Cl 63% |
| 58 | 2.69 to 2.76 | 1.29 | 0.13 | 0.984 | Cl 64% |
| 59 | 2.73 to 2.79 | 1.40 | 0.13 | 0.984 | Cl 67% |
| 60 | 2.76 to 2.82 | 1.33 | 0.11 | 0.984 | Cl 66% |
| 61 | 2.80 to 2.86 | 1.38 | 0.11 | 0.983 | Cl 66% |
| 62 | 2.84 to 2.90 | 1.49 | 0.11 | 0.983 | Cl 63% |
| 63 | 2.90 to 2.98 | 1.29 | 0.11 | 0.982 | Cl 62% |
| 64 | 2.95 to 3.03 | 1.38 | 0.11 | 0.981 | Cl 63% |
| 65 | 3.01 to 3.09 | 1.44 | 0.09 | 0.980 | Cl 63% |
| 66 | 3.10 to 3.19 | 1.23 | 0.08 | 0.979 | Cl 74% |
| 67 | 3.20 to 3.24 | 1.09 | 0.14 | 0.978 | Cl 76% |
| 68 | 3.23 to 3.29 | 1.03 | 0.10 | 0.978 | Cl 78% |
| 69 | 3.29 to 3.35 | 0.99 | 0.06 | 0.977 | Cl 76% |
| 70 | 3.35 to 3.43 | 1.00 | 0.08 | 0.976 | Cl 75% |
| 71 | 3.39 to 3.46 | 0.91 | 0.08 | 0.975 | Cl 75% |
| 72 | 3.45 to 3.50 | 0.94 | 0.08 | 0.975 | Cl 71% |
| 73 | 3.48 to 3.55 | 0.84 | 0.14 | 0.974 | Cl 77% |
| 74 | 3.53 to 3.60 | 0.90 | 0.09 | 0.973 | Cl 78% |
| 75 | 3.58 to 3.65 | 0.87 | 0.06 | 0.973 | Cl 79% |
| 76 | 3.63 to 3.73 | 0.96 | 0.07 | 0.972 | Cl 80% |
| 77 | 3.66 to 3.79 | 0.95 | 0.08 | 0.971 | Cl 82% |
| 78 | 3.72 to 3.85 | 1.00 | 0.06 | 0.970 | Cl 83% |
| 79 | 3.82 to 3.90 | 0.99 | 0.05 | 0.969 | Cl 83% |
| 80 | 3.86 to 3.93 | 0.99 | 0.06 | 0.968 | Cl 81% |
| 81 | 3.90 to 3.97 | 1.05 | 0.07 | 0.968 | Cl 82% |
| 82 | 3.97 to 4.02 | 1.05 | 0.06 | 0.967 | Cl 84% |
| 83 | 4.00 to 4.06 | 1.06 | 0.12 | 0.966 | Cl 82% |
| 84 | 4.06 to 4.11 | 1.05 | 0.13 | 0.965 | Cl 80% |
| 85 | 4.10 to 4.16 | 1.15 | 0.13 | 0.964 | Cl 80% |
| 86 | 4.14 to 4.21 | 1.12 | 0.11 | 0.964 | Cl 80% |
| 87 | 4.19 to 4.24 | 1.10 | 0.08 | 0.963 | Cl 80% |
| 88 | 4.24 to 4.29 | 1.01 | 0.07 | 0.962 | Cl 82% |
| 89 | 4.29 to 4.35 | 1.03 | 0.08 | 0.961 | Cl 83% |
| 90 | 4.31 to 4.41 | 1.02 | 0.04 | 0.960 | Cl 84% |
| 91 | 4.38 to 4.51 | 1.10 | 0.02 | 0.959 | Cl 83% |
| 92 | 4.72 to 4.82 | 1.16 | 0.13 | 0.953 | Cl 76% |
| 93 | 4.80 to 4.87 | 0.85 | 0.12 | 0.952 | Cl 81% |
| 94 | 4.88 to 4.97 | 0.98 | 0.02 | 0.950 | Cl 90% |
| 95 | 6.22 to 6.32 | 0.84 | 0.01 | 0.920 | Cl 75% |
| 96 | 6.66 to 6.71 | 0.39 | 0.01 | 0.910 | Cl 75% |
| 97 | 6.97 to 6.99 | 0.41 | 0.01 | 0.902 | Cl 75% |
| 98 | 7.09 to 7.12 | 0.43 | 0.00 | 0.899 | Cl 77% |
| 99 | 7.25 to 7.26 | 0.48 | 0.00 | 0.895 | Cl 80% |
| 100 | 7.37 to 7.46 | 0.41 | 0.02 | 0.891 | Cl 73% |
| 101 | 7.44 to 7.57 | 0.41 | 0.02 | 0.888 | Cl 72% |
| 102 | 7.72 to 7.77 | 0.42 | 0.03 | 0.881 | Cl 78% |
| 103 | 7.79 to 7.91 | 0.43 | 0.02 | 0.879 | Cl 80% |
| 104 | 8.09 to 8.19 | 0.28 | 0.02 | 0.870 | Cl 80% |
| 105 | 8.24 to 8.33 | 0.26 | 0.01 | 0.866 | Cl 76% |
| 106 | 8.39 to 8.44 | 0.27 | 0.01 | 0.862 | Cl 86% |
| 107 | 8.49 to 8.59 | 0.33 | 0.03 | 0.858 | Cl 77% |
| 108 | 8.61 to 8.68 | 0.21 | 0.02 | 0.855 | Cl 84% |
| 109 | 8.63 to 8.70 | 0.18 | 0.02 | 0.855 | Cl 89% |
| 110 | 9.06 to 9.09 | 0.30 | 0.00 | 0.841 | Cl 79% |
| 111 | 9.10 to 9.18 | 0.31 | 0.00 | 0.840 | Cl 80% |
| 112 | 9.30 to 9.40 | 0.27 | 0.01 | 0.833 | Cl 80% |
| 113 | 9.46 to 9.49 | −0.01 | 0.03 | 0.829 | Cl 94% |
| 114 | 9.51 to 9.57 | 0.11 | 0.08 | 0.827 | Cl 90% |
| 115 | 9.54 to 9.61 | 0.15 | 0.07 | 0.826 | Cl 85% |
| 116 | 9.61 to 9.65 | 0.22 | 0.06 | 0.824 | Cl 78% |
| 117 | 9.68 to 9.75 | 0.27 | 0.01 | 0.821 | Cl 69% |
| 118 | 9.78 to 9.83 | 0.26 | 0.01 | 0.818 | Cl 78% |
| 119 | 9.91 to 9.95 | 0.26 | 0.05 | 0.814 | Cl 70% |
| 120 | 9.94 to 9.99 | 0.22 | 0.07 | 0.813 | Cl 73% |
| 121 | 10.01 to 10.10 | 0.14 | 0.02 | 0.810 | Cl 64% |
| 122 | 10.18 to 10.26 | 0.16 | 0.05 | 0.804 | Cl 71% |
| 123 | 10.23 to 10.39 | 0.17 | 0.05 | 0.802 | Cl 70% |
| 124 | 10.41 to 10.45 | 0.18 | 0.01 | 0.797 | Cl 74% |
| 125 | 10.47 to 10.51 | 0.08 | 0.01 | 0.795 | Cl 73% |
| 126 | 10.66 to 10.74 | 0.18 | 0.01 | 0.788 | Cl 71% |

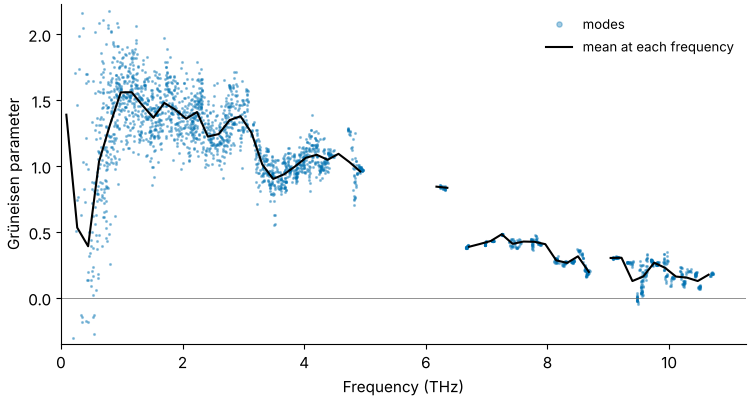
The volume Grüneisen parameters of 2,500 modes of S8 picked at random from the mesh, of which 31 lie outside the plot. A positive one softens as the crystal swells. Modes with a negative one hold 1.5% of the heat capacity at 300 K.

#### Expansion to first order

Warming at a fixed cell builds up a thermal pressure, positive in compression, whose slope with temperature is Σ c·γᵢ/V over the modes, where c is a mode's heat capacity. Letting the cell yield turns that into α = S·Σ c·γ/V. At 300 K, Cv = 2.8490 k per atom and V = 30.211 Å³ per atom, so Cv/V = 1.3020 MPa/K.

| Direction | γ, weighted by heat capacity | Thermal pressure's slope (MPa/K) | α (10⁻⁶/K) |
| --- | --- | --- | --- |
| xx | 1.148 | 1.494 | 53.46 |
| yy | 1.034 | 1.346 | 60.08 |
| zz | 0.871 | 1.134 | −11.38 |
| yz | 0.253 | 0.330 | 51.80 |
| xz | −0.226 | −0.294 | −64.10 |
| xy | −0.041 | −0.054 | −61.91 |

The first three add up to a volume coefficient of 102.2×10⁻⁶/K, and the shears are engineering strains. The tensor's principal values are −26.6, 26.3, 102.5×10⁻⁶/K. Zero-point motion alone swells the static cell by 0.70% in volume. The heat capacity at constant pressure adds T·V·α·C·α, which is 0.1228 k per atom at 300 K.

| T (K) | γ = αBV/Cv | α along a (10⁻⁶/K) | along b | along c | α volume | Volume over the static one (%) | Cp (J/(K mol of atoms)) |
| --- | --- | --- | --- | --- | --- | --- | --- |
| 30 | 1.175 | 34.05 | 33.13 | −31.43 | 41.86 | 0.748 | 7.955 |
| 40 | 1.178 | 38.35 | 39.15 | −29.01 | 55.02 | 0.797 | 10.446 |
| 50 | 1.168 | 41.40 | 43.57 | −26.67 | 64.91 | 0.857 | 12.441 |
| 75 | 1.127 | 46.03 | 50.31 | −22.62 | 80.15 | 1.040 | 15.996 |
| 100 | 1.082 | 48.58 | 53.82 | −20.49 | 88.24 | 1.252 | 18.410 |
| 125 | 1.046 | 50.16 | 55.83 | −19.31 | 93.00 | 1.479 | 20.141 |
| 150 | 1.019 | 51.19 | 57.08 | −18.60 | 96.00 | 1.715 | 21.401 |
| 200 | 0.987 | 52.40 | 58.47 | −17.86 | 99.40 | 2.205 | 23.045 |
| 250 | 0.969 | 53.04 | 59.17 | −17.51 | 101.15 | 2.707 | 24.041 |
| 300 | 0.959 | 53.42 | 59.57 | −17.31 | 102.16 | 3.215 | 24.709 |

Under 30 K the mesh is too coarse for the few modes that count. By 350 K the strain from warming has passed 1.7% in the mean or 3% in one direction, and a theory of first order gives no value.

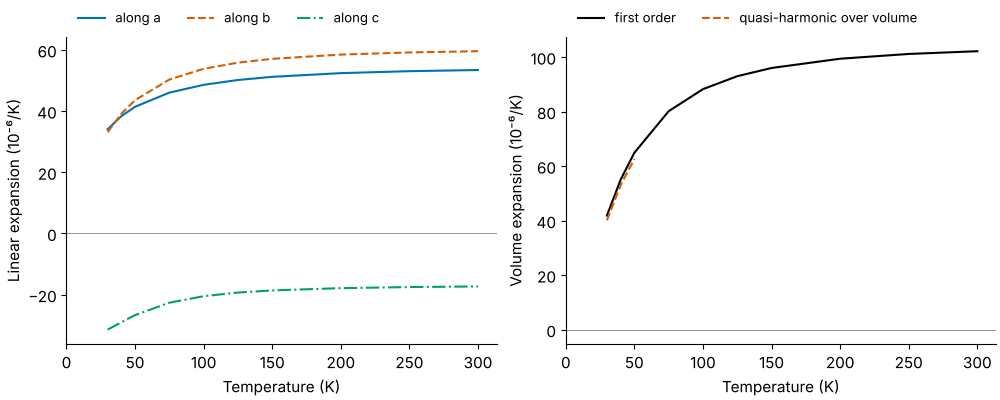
The coefficients of thermal expansion of S8, along the conventional cell's axes to first order (left) and of its volume (right). The first-order curves end before the strain from warming passes 1.7% in the mean or 3% in one direction. The quasi-harmonic curve ends where its least free energy leaves the volumes in the fit, or at 1,000 K.

#### The quasi-harmonic approximation over volume

At each of these volumes the cell's shape and the atoms were relaxed in the static potential, and the phonons were calculated again. Energies are in meV per atom, the static one being measured from the static minimum.

| Change (%) | Volume (Å³/atom) | Static energy | Static pressure (GPa) | Lowest mode (THz) | Mean (THz) | Phonons' free energy at 0 K | 300 K | 600 K | 900 K | In the fit |
| --- | --- | --- | --- | --- | --- | --- | --- | --- | --- | --- |
| −3.5 | 29.154 | 1.54 | 0.489 | 0.03 | 4.105 | 25.47 | −55.08 | −220.85 | −426.48 | yes |
| −2.0 | 29.607 | 0.48 | 0.263 | 0.03 | 4.061 | 25.19 | −56.35 | −223.35 | −430.23 | yes |
| −1.0 | 29.909 | 0.12 | 0.127 | 0.03 | 4.035 | 25.03 | −57.04 | −224.70 | −432.24 | yes |
| 0.0 | 30.211 | 0.00 | 0.000 | 0.03 | 4.008 | 24.87 | −57.74 | −226.06 | −434.27 | yes |
| 1.0 | 30.513 | 0.11 | −0.117 | 0.01 | 3.982 | 24.70 | −58.51 | −227.58 | −436.53 | yes |
| 2.0 | 30.815 | 0.43 | −0.222 | 0.05i | 3.958 | 24.55 | −59.29 | −229.11 | −438.82 | no |
| 3.5 | 31.269 | 1.27 | −0.365 | 0.08i | 3.924 | 24.35 | −60.32 | −231.13 | −441.84 | no |
| 5.0 | 31.722 | 2.48 | −0.488 | 0.10i | 3.893 | 24.15 | −61.33 | −233.11 | −444.79 | no |
| 7.0 | 32.326 | 4.58 | −0.622 | 0.13i | 3.855 | 23.92 | −62.70 | −235.79 | −448.77 | no |
| 9.5 | 33.081 | 7.83 | −0.746 | 0.20i | 3.813 | 23.66 | −64.11 | −238.38 | −452.48 | no |

Modes that are imaginary or under 0.1 THz are left out of the sums, and take their entropy with them. So the fit uses the longest run of volumes round the static one in which a real lowest mode keeps a third of its frequency, the share that is left out changes by under 0.05%, the cell relaxed, and the results lie on smooth curves.

The static energy is fitted by a third-order Birch–Murnaghan curve, which gives the calculated pressures within 0.01 GPa, and the phonons' free energy by a parabola, which misses it at 300 K by at most 0.054 meV per atom. Their sum F is least at the equilibrium volume. There B = V·∂²F/∂V², α = (∂s/∂V)/B with s the entropy, and Cp = Cv + T·V·B·α².

| T (K) | Volume (Å³/atom) | B (GPa) | α volume (10⁻⁶/K) | The same to first order | Cp (J/(K mol of atoms)) |
| --- | --- | --- | --- | --- | --- |
| 0 | 30.4216 | 12.0 | 0.0 | 0.0 | 0.000 |
| 50 | 30.4681 | 11.9 | 62.6 | 64.9 | 12.472 |

By 75 K the least free energy has left the volumes in the fit, and no value is given.

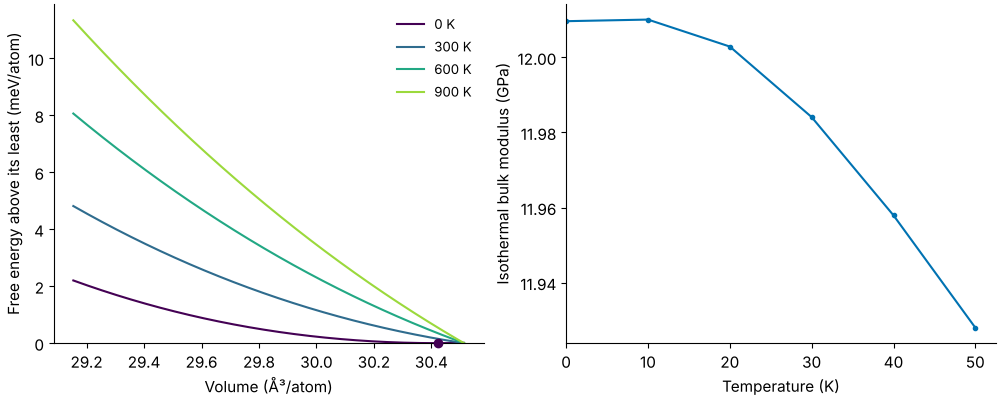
The fitted quasi-harmonic free energy of S8 against volume, each curve measured from its own lowest value, with a dot on each minimum that lies inside the range (left). The bulk modulus is the curvature at the minimum (right).

#### Error bars

The first-order calculation was repeated with a supercell of 84 atoms, a mesh of 6×6×4 and strains of ±1.0%. Its lowest mode is 0.23i THz. At 300 K the two runs give the following.

| Run | α along a (10⁻⁶/K) | along b | along c | α volume | γ = αBV/Cv | Static B (GPa) | Cp (J/(K mol of atoms)) | Entropy (J/(K mol of atoms)) |
| --- | --- | --- | --- | --- | --- | --- | --- | --- |
| Main | 53.42 | 59.57 | −17.31 | 102.16 | 0.96 | 12.22 | 24.71 | 44.82 |
| Repeated | 36.56 | 69.01 | −15.50 | 94.12 | 0.88 | 12.15 | 24.52 | 44.86 |

| Value | Source | Arithmetic | Change |
| --- | --- | --- | --- |
| Volume expansion, first order (10⁻⁶/K) | supercell, mesh and strain | 94.12 − 102.16 | −8.04 |
| Grüneisen parameter, αBV/Cv | supercell, mesh and strain | 0.88 − 0.96 | −0.08 |
| Cp (J/(K mol of atoms)) | supercell, mesh and strain | 24.52 − 24.71 | −0.19 |
| Cp (J/(K mol of atoms)) | the expansion's bar | 2 × 8.04/155.45 × 1.02, which is Cp − Cv; 155.45 is the sum of the principal expansions without their signs | 0.11 |
| Vibrational entropy (J/(K mol of atoms)) | supercell, mesh and strain | 44.86 − 44.82 | 0.04 |
| Static bulk modulus (GPa) | supercell, mesh and strain | 12.15 − 12.22 | −0.07 |

A value's bar is the root of the sum of the squares of its changes, and at least one in the last place that is printed.

### The polymorph's values

| At 300 K | Value | Error bar | The bar covers |
| --- | --- | --- | --- |
| Volume expansion, first order (10⁻⁶/K) | 102.2 | ±8.0 | supercell, mesh and strain |
| Grüneisen parameter, αBV/Cv | 0.96 | ±0.08 | supercell, mesh and strain |
| Cp (J/(K mol of atoms)) | 24.71 | ±0.22 | supercell, mesh and strain; the expansion's bar |
| Vibrational entropy (J/(K mol of atoms)) | 44.82 | ±0.04 | supercell, mesh and strain |
| Static bulk modulus (GPa) | 12.2 | ±0.1 | supercell, mesh and strain |
| Cp (J/(g K)) | 0.338 | ±0.003 | supercell, mesh and strain; the expansion's bar |
| Debye temperature of the hot limit, from the mean square frequency (K) | 313 | not calculated | nothing |

The linear expansion of S8 at 300 K, to first order and in 10⁻⁶/K, is:

| Run | Along a | Along b | Along c | Least principal value | Middle | Greatest |
| --- | --- | --- | --- | --- | --- | --- |
| Main | 53.4 | 59.6 | −17.3 | −26.6 | 26.3 | 102.5 |
| Repeated with other settings | 36.6 | 69.0 | −15.5 | −27.3 | 42.0 | 79.4 |

As a test, six supercells were drawn from the harmonic phonons' own distribution of displacements, with zero-point motion. This is the rms force that the harmonic constants miss in them, as a share of the whole, at the first of 100, 300 and 600 K where it passes 40%. A large share need not shift an element's mean frequency much.

| T (K) | All atoms of S8 | Cl | K | Zn | Cs | Au | Tl |
| --- | --- | --- | --- | --- | --- | --- | --- |
| 300 | 40% | 40% | 57% | 36% | 53% | 33% | 47% |
| 600 | 66% | 67% | 94% | 50% | 64% | 50% | 55% |

No bar covers anharmonicity beyond the quasi-harmonic level or the functional's error. For S8 the route over volume gave too little to compare with, so the expansion's bar lacks the two theories' difference, which may be its largest part. With the force constants interpolated between the supercell's own wave vectors, S8 has imaginary modes down to 0.01i THz, which are left out of any sum that meets them. They may be artefacts of that interpolation. In S8 66% of the rms force at 600 K isn't harmonic, so its values at that temperature and above are rough. For K in S8 57% of the rms force isn't harmonic at 300 K, so that element's motion is rough from there. No separate long-range electric term is added to the phonons, so the splitting of longitudinal from transverse optical modes is missing at Γ and rough near it. Values above room temperature assume that the phase survives.



## Powder patterns and thermal motion of polymorph S8

DFT here is VASP in r²SCAN+rVV10.

The phonons here are calculated in the learned interatomic potential that was used for the structure search.

A powder pattern is how a laboratory would recognise the phase. The lines' places follow from the cell by Bragg's law, λ = 2d sin θ, and their strengths from the structure factor F = Σ f·exp(−2π² g·U·g)·exp(2πi g·r), summed over the atoms. Here g is the reciprocal vector of length 1/d, r an atom's place, U its tensor of mean square displacements, and f its scattering strength. For X-rays f starts at the atomic number and falls with sin θ/λ, and for neutrons it's a fixed length, which doesn't grow with the atomic number. Both come from standard tables for neutral, natural atoms. The wavelength is set to λ = 1.5406 Å (copper Kα₁) throughout.

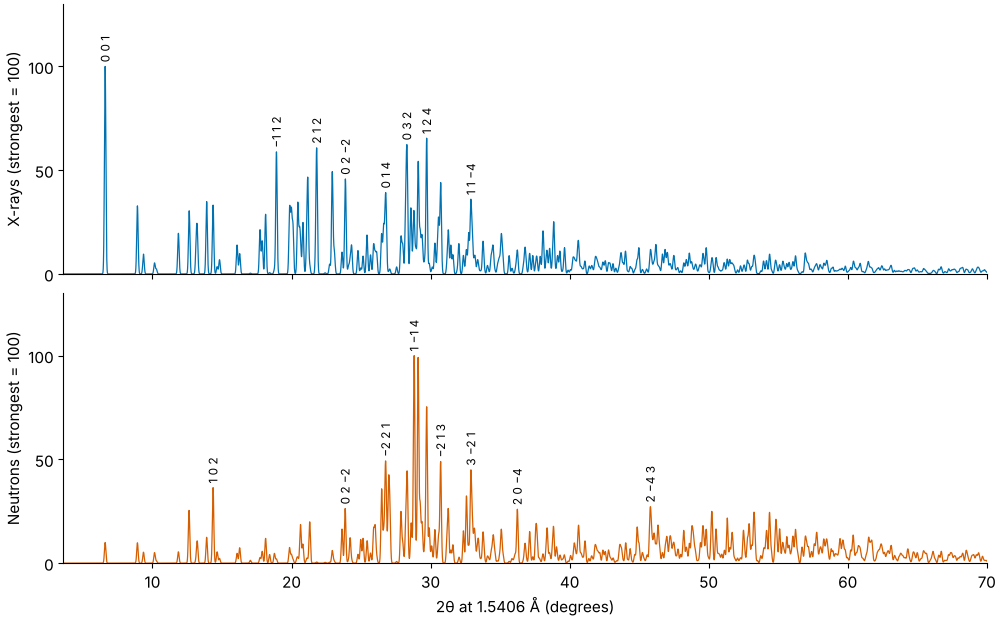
The calculated powder pattern of S8, for X-rays (top) and neutrons (bottom). Lines are given a full width of 0.12°, and some strong peaks are labelled, in the conventional cell of S8, by the reflection that adds the most at their top.

### Polymorph S8

DFT's static cell, in P1, has a = 9.543, b = 9.835 and c = 13.955 Å, with α = 82.6°, β = 76.1° and γ = 89.6°. The thermal strain comes from the learned potential's phonons in twelve strained cells. To first order it is the elastic compliance times Σ E·γ/V, where E is a mode's energy with its zero-point part, γ its Grüneisen tensor and V the volume. At 300 K that gives 1.66%, 1.85% and −0.49% along a, b and c. The cell then has a = 9.703, b = 10.018 and c = 13.888 Å, with α = 81.8°, β = 77.1° and γ = 90.6°, which is 3.2% larger in volume. The fractional coordinates are left as DFT's.

#### Thermal motion

An atom of mass m has U = Σ E·e·e*/(m·ω²), averaged over the mesh's wave vectors and summed over the branches, where E is a mode's energy with its zero-point part and e the atom's part of its eigenvector. These come from the learned potential's harmonic phonons, on a mesh of 8×8×6. A finite mesh misses a little of the longest waves' motion. At 300 K the distinct sites have the following, in Å², with B = 8π²U for the mean.

| Element and Wyckoff letter | x | y | z | Least U | Middle | Greatest | Mean U | B |
| --- | --- | --- | --- | --- | --- | --- | --- | --- |
| Cl a | 0.7552 | 0.6884 | 0.7281 | 0.0445 | 0.0454 | 0.0839 | 0.0579 | 4.57 |
| Cl a | 0.2539 | 0.7060 | 0.4544 | 0.0318 | 0.0487 | 0.0682 | 0.0496 | 3.91 |
| Cl a | 0.1473 | 0.6867 | 0.7324 | 0.0304 | 0.0447 | 0.0592 | 0.0447 | 3.53 |
| Cl a | 0.9649 | 0.1920 | 0.7830 | 0.0326 | 0.0473 | 0.1400 | 0.0733 | 5.79 |
| Cl a | 0.8330 | 0.5326 | 0.0331 | 0.0459 | 0.0626 | 0.0808 | 0.0631 | 4.98 |
| Cl a | 0.5200 | 0.7673 | 0.1801 | 0.0296 | 0.0500 | 0.0779 | 0.0525 | 4.14 |
| Cl a | 0.4066 | 0.6956 | 0.9413 | 0.0340 | 0.0439 | 0.0709 | 0.0496 | 3.92 |
| Cl a | 0.7118 | 0.9404 | 0.9350 | 0.0331 | 0.0381 | 0.0416 | 0.0376 | 2.97 |
| Cl a | 0.1904 | 0.3378 | 0.9126 | 0.0343 | 0.0419 | 0.0919 | 0.0560 | 4.42 |
| Cl a | 0.5820 | 0.2675 | 0.8507 | 0.0360 | 0.0446 | 0.0536 | 0.0447 | 3.53 |
| Cl a | 0.4599 | 0.2902 | 0.1295 | 0.0423 | 0.0638 | 0.0807 | 0.0622 | 4.91 |
| Cl a | 0.3219 | 0.0108 | 0.0379 | 0.0307 | 0.0412 | 0.0446 | 0.0389 | 3.07 |
| Cl a | 0.0813 | 0.3022 | 0.3764 | 0.0279 | 0.0496 | 0.0531 | 0.0435 | 3.44 |
| Cl a | 0.6978 | 0.3310 | 0.5281 | 0.0330 | 0.0489 | 0.0732 | 0.0517 | 4.08 |
| Cl a | 0.7838 | 0.3378 | 0.2534 | 0.0353 | 0.0425 | 0.0863 | 0.0547 | 4.32 |
| Cl a | 0.1165 | 0.6786 | 0.1872 | 0.0472 | 0.0632 | 0.0773 | 0.0626 | 4.94 |
| Cl a | 0.4994 | 0.0614 | 0.3384 | 0.0337 | 0.0409 | 0.0766 | 0.0504 | 3.98 |
| Cl a | 0.9318 | 0.0344 | 0.1422 | 0.0347 | 0.0492 | 0.0657 | 0.0499 | 3.94 |
| Cl a | 0.8301 | 0.0125 | 0.4304 | 0.0263 | 0.0373 | 0.0393 | 0.0343 | 2.71 |
| Cl a | 0.6716 | 0.6889 | 0.4036 | 0.0305 | 0.0474 | 0.0638 | 0.0472 | 3.73 |
| Cl a | 0.4816 | 0.8695 | 0.5861 | 0.0295 | 0.0313 | 0.0624 | 0.0411 | 3.24 |
| Cl a | 0.3241 | 0.0363 | 0.7847 | 0.0279 | 0.0448 | 0.0688 | 0.0472 | 3.72 |
| Cl a | 0.1210 | 0.0119 | 0.5771 | 0.0312 | 0.0356 | 0.0935 | 0.0534 | 4.22 |
| Cl a | 0.3018 | 0.3245 | 0.5913 | 0.0323 | 0.0638 | 0.0688 | 0.0550 | 4.34 |
| K a | 0.7774 | 0.2326 | 0.0051 | 0.0390 | 0.0478 | 0.1032 | 0.0633 | 5.00 |
| Zn a | 0.5023 | 0.8503 | 0.0217 | 0.0308 | 0.0368 | 0.0461 | 0.0379 | 2.99 |
| Zn a | 0.8424 | 0.2568 | 0.3943 | 0.0298 | 0.0368 | 0.0481 | 0.0382 | 3.02 |
| Zn a | 0.1796 | 0.1475 | 0.6890 | 0.0347 | 0.0416 | 0.0534 | 0.0432 | 3.41 |
| Zn a | 0.6146 | 0.9161 | 0.4214 | 0.0295 | 0.0327 | 0.0380 | 0.0334 | 2.64 |
| Zn a | 0.3582 | 0.1803 | 0.9012 | 0.0328 | 0.0381 | 0.0496 | 0.0402 | 3.17 |
| Zn a | 0.2444 | 0.8129 | 0.5877 | 0.0331 | 0.0361 | 0.0394 | 0.0362 | 2.86 |
| Cs a | 0.7209 | 0.0341 | 0.6881 | 0.0289 | 0.0410 | 0.0599 | 0.0433 | 3.42 |
| Cs a | 0.0499 | 0.8269 | 0.9545 | 0.0349 | 0.0386 | 0.0771 | 0.0502 | 3.96 |
| Cs a | 0.1822 | 0.9767 | 0.2948 | 0.0334 | 0.0397 | 0.0605 | 0.0446 | 3.52 |
| Cs a | 0.9820 | 0.4799 | 0.5942 | 0.0386 | 0.0464 | 0.1042 | 0.0631 | 4.98 |
| Cs a | 0.4417 | 0.4317 | 0.3452 | 0.0322 | 0.0415 | 0.0833 | 0.0524 | 4.13 |
| Cs a | 0.4623 | 0.5247 | 0.7105 | 0.0366 | 0.0485 | 0.0813 | 0.0555 | 4.38 |
| Au a | 0.7880 | 0.6028 | 0.8813 | 0.0347 | 0.0399 | 0.0698 | 0.0481 | 3.80 |
| Au a | 0.7307 | 0.8937 | 0.1736 | 0.0281 | 0.0437 | 0.0610 | 0.0443 | 3.50 |
| Au a | 0.4416 | 0.4914 | 0.0334 | 0.0313 | 0.0418 | 0.0683 | 0.0471 | 3.72 |
| Au a | 0.8895 | 0.6889 | 0.2871 | 0.0379 | 0.0486 | 0.0498 | 0.0455 | 3.59 |
| Tl a | 0.1005 | 0.3831 | 0.1387 | 0.0457 | 0.0567 | 0.0738 | 0.0587 | 4.64 |

| T (K) | Mean U of Cl | Mean U of K | Mean U of Zn | Mean U of Cs | Mean U of Au | Mean U of Tl |
| --- | --- | --- | --- | --- | --- | --- |
| 0 | 0.0050 | 0.0060 | 0.0032 | 0.0032 | 0.0025 | 0.0029 |
| 100 | 0.0179 | 0.0220 | 0.0132 | 0.0174 | 0.0156 | 0.0198 |
| 200 | 0.0342 | 0.0425 | 0.0256 | 0.0344 | 0.0309 | 0.0392 |
| 300 | 0.0509 | 0.0633 | 0.0382 | 0.0515 | 0.0462 | 0.0587 |
| 400 | 0.0676 | 0.0842 | 0.0508 | 0.0686 | 0.0616 | 0.0783 |
| 600 | 0.1012 | 0.1261 | 0.0761 | 0.1028 | 0.0924 | 0.1174 |
| 900 | 0.1517 | 0.1890 | 0.1140 | 0.1542 | 0.1386 | 0.1761 |

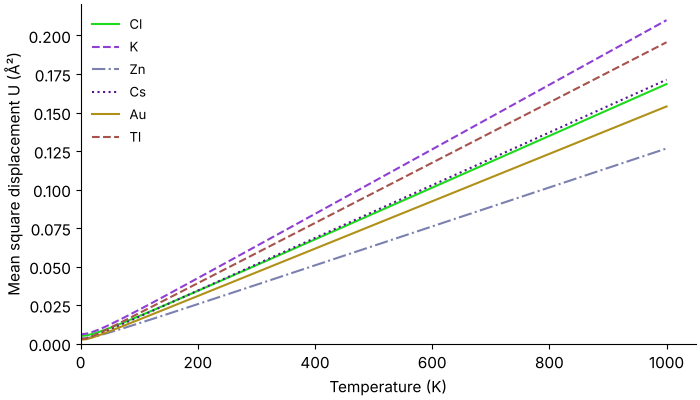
The harmonic mean square displacement along one direction in S8, averaged over directions and over each element's atoms. What remains at 0 K is zero-point motion.

#### The strongest X-ray line, worked through

For 0 0 1, d = 13.3858 Å, so 2θ = 6.60° and sin θ/λ = 0.0374 per Å. Each element's sum is over its atoms in the calculated cell of 42, and holds their phases and thermal factors.

| Element | f (electrons) | Sum, real part | Imaginary part |
| --- | --- | --- | --- |
| Cl | 16.72 | 0.028 | −0.120 |
| K | 18.53 | 0.990 | 0.032 |
| Zn | 29.66 | −1.085 | −0.802 |
| Cs | 54.14 | −1.325 | −0.939 |
| Au | 78.38 | 1.932 | 1.386 |
| Tl | 80.30 | 0.640 | 0.761 |

Adding f times each sum gives |F| = 150.5 electrons. The line's strength is |F|² times the number of equivalent reflections, 2, times the Lorentz and polarisation factor (1 + cos²2θ)/(sin²θ·cos θ) = 601.0. Neutrons have the same form without the factor 1 + cos²2θ.

#### Lines

From 2θ = 3.1° to 70°, 696 distinct reflections reach 1% of the strongest for X-rays or for neutrons. These are the 150 strongest. Reflections that overlap are listed apart.

| h k l | d (Å) | 2θ (°) | Equivalents | X-ray F (electrons) | X-ray strength (strongest = 100) | Neutron F (fm) | Neutron strength (strongest = 100) |
| --- | --- | --- | --- | --- | --- | --- | --- |
| 0 0 1 | 13.3858 | 6.60 | 2 | 150.5 | 100.0 | 12.8 | 10.2 |
| 0 1 0 | 9.9072 | 8.92 | 2 | 116.7 | 32.8 | 17.1 | 10.1 |
| 1 0 0 | 9.4472 | 9.35 | 2 | 66.0 | 9.5 | 13.2 | 5.4 |
| 0 1 −1 | 7.4526 | 11.87 | 2 | 120.2 | 19.6 | 17.0 | 5.6 |
| 1 0 −1 | 7.0036 | 12.63 | 2 | 96.8 | 11.2 | 37.4 | 24.1 |
| 1 −1 0 | 6.9925 | 12.65 | 2 | 129.1 | 19.8 | 11.0 | 2.1 |
| 1 1 1 | 6.7301 | 13.14 | 2 | 106.3 | 12.4 | 10.7 | 1.8 |
| 1 1 0 | 6.6914 | 13.22 | 2 | 117.9 | 15.1 | 24.4 | 9.4 |
| 1 −1 1 | 6.3672 | 13.90 | 2 | 188.5 | 34.9 | 30.0 | 12.8 |
| 1 0 2 | 6.1633 | 14.36 | 2 | 189.9 | 33.1 | 52.9 | 37.3 |
| 0 1 2 | 5.9717 | 14.82 | 2 | 89.2 | 6.9 | 13.6 | 2.3 |
| 1 1 2 | 5.5062 | 16.08 | 2 | 138.1 | 13.9 | 21.3 | 4.8 |
| 1 1 −1 | 5.4432 | 16.27 | 2 | 117.2 | 9.8 | 27.0 | 7.6 |
| 1 −1 2 | 4.9973 | 17.73 | 2 | 188.4 | 21.2 | 17.6 | 2.7 |
| 0 2 0 | 4.9536 | 17.89 | 2 | 160.8 | 15.2 | 25.8 | 5.7 |
| 0 2 1 | 4.8874 | 18.14 | 2 | 224.5 | 28.7 | 38.1 | 12.2 |
| −1 1 2 | 4.6876 | 18.92 | 2 | 335.3 | 58.8 | 16.1 | 2.0 |
| 1 −2 0 | 4.4688 | 19.85 | 2 | 202.3 | 19.3 | 32.0 | 7.2 |
| 0 0 3 | 4.4619 | 19.88 | 2 | 164.6 | 12.8 | 7.3 | 0.4 |
| 1 0 3 | 4.4443 | 19.96 | 2 | 125.3 | 7.3 | 12.3 | 1.1 |
| 0 2 −1 | 4.4366 | 20.00 | 2 | 219.8 | 22.5 | 21.5 | 3.2 |
| 1 2 1 | 4.4130 | 20.11 | 2 | 218.0 | 21.9 | 16.3 | 1.8 |
| 2 −1 0 | 4.3386 | 20.45 | 2 | 252.5 | 28.3 | 16.7 | 1.9 |
| 0 1 3 | 4.3148 | 20.57 | 2 | 161.4 | 11.4 | 8.2 | 0.4 |
| 0 2 2 | 4.2979 | 20.65 | 2 | 162.7 | 11.5 | 52.4 | 18.0 |
| 1 1 3 | 4.2620 | 20.83 | 2 | 236.1 | 23.9 | 34.3 | 7.6 |
| 1 −2 1 | 4.2061 | 21.11 | 2 | 167.6 | 11.7 | 15.2 | 1.4 |
| 2 1 0 | 4.1926 | 21.17 | 2 | 313.9 | 40.8 | 12.6 | 1.0 |
| 2 0 −1 | 4.1666 | 21.31 | 2 | 97.7 | 3.9 | 57.6 | 20.4 |
| 1 2 2 | 4.0818 | 21.76 | 2 | 175.1 | 12.0 | 4.1 | 0.1 |
| 2 1 2 | 4.0711 | 21.81 | 2 | 372.4 | 54.0 | 9.4 | 0.5 |
| 1 −1 3 | 3.8755 | 22.93 | 2 | 371.3 | 48.3 | 33.7 | 6.1 |
| 1 2 −1 | 3.8492 | 23.09 | 2 | 155.8 | 8.4 | 9.9 | 0.5 |
| −1 2 2 | 3.7619 | 23.63 | 2 | 178.6 | 10.5 | 57.8 | 16.8 |
| 0 2 −2 | 3.7263 | 23.86 | 2 | 294.8 | 28.0 | 61.1 | 18.5 |
| 1 0 −3 | 3.7206 | 23.90 | 2 | 247.6 | 19.7 | 24.0 | 2.8 |
| 1 −2 2 | 3.6727 | 24.21 | 2 | 142.3 | 6.3 | 50.6 | 12.3 |
| −1 1 3 | 3.6568 | 24.32 | 2 | 206.5 | 13.2 | 16.8 | 1.3 |
| 0 2 3 | 3.5905 | 24.78 | 2 | 194.7 | 11.3 | 30.8 | 4.4 |
| 2 1 3 | 3.5623 | 24.98 | 2 | 98.5 | 2.8 | 50.7 | 11.7 |
| 1 2 3 | 3.5388 | 25.14 | 2 | 172.3 | 8.6 | 52.3 | 12.2 |
| 2 0 −2 | 3.5018 | 25.42 | 2 | 217.9 | 13.4 | 35.4 | 5.5 |
| 2 2 1 | 3.4660 | 25.68 | 2 | 182.3 | 9.2 | 34.2 | 5.0 |
| 2 −2 1 | 3.4370 | 25.90 | 2 | 224.7 | 13.7 | 61.2 | 15.8 |
| −2 1 2 | 3.4222 | 26.02 | 2 | 184.8 | 9.2 | 64.0 | 17.2 |
| 1 0 4 | 3.4081 | 26.13 | 2 | 190.0 | 9.6 | 26.8 | 3.0 |
| 2 2 2 | 3.3651 | 26.47 | 2 | 162.4 | 6.8 | 43.8 | 7.8 |
| 2 −1 3 | 3.3624 | 26.49 | 2 | 199.7 | 10.3 | 82.1 | 27.3 |
| 2 2 0 | 3.3457 | 26.62 | 2 | 260.8 | 17.4 | 49.7 | 9.9 |
| 1 1 −3 | 3.3320 | 26.73 | 2 | 188.3 | 9.0 | 23.4 | 2.2 |
| −2 2 1 | 3.3311 | 26.74 | 2 | 244.4 | 15.2 | 90.0 | 32.2 |
| 0 1 4 | 3.3233 | 26.80 | 2 | 257.7 | 16.8 | 68.8 | 18.7 |
| 0 3 1 | 3.3228 | 26.81 | 2 | 173.1 | 7.6 | 46.0 | 8.4 |
| 0 3 0 | 3.3024 | 26.98 | 2 | 53.4 | 0.7 | 97.3 | 37.0 |
| 1 2 −2 | 3.2914 | 27.07 | 2 | 94.8 | 2.2 | 81.0 | 25.5 |
| −1 2 3 | 3.1993 | 27.86 | 2 | 249.1 | 14.4 | 79.5 | 23.2 |
| 2 −2 2 | 3.1836 | 28.00 | 2 | 231.4 | 12.3 | 49.6 | 8.9 |
| 1 −3 0 | 3.1611 | 28.21 | 2 | 369.9 | 31.0 | 67.7 | 16.5 |
| 0 3 2 | 3.1527 | 28.28 | 2 | 340.8 | 26.2 | 62.2 | 13.8 |
| 3 0 0 | 3.1491 | 28.32 | 2 | 337.9 | 25.7 | 67.6 | 16.3 |
| 1 3 1 | 3.1467 | 28.34 | 2 | 202.7 | 9.2 | 70.9 | 17.9 |
| −1 3 1 | 3.1227 | 28.56 | 2 | 309.9 | 21.2 | 30.8 | 3.3 |
| 1 −2 3 | 3.1172 | 28.61 | 2 | 258.1 | 14.6 | 71.1 | 17.7 |
| 0 3 −1 | 3.1012 | 28.76 | 2 | 240.4 | 12.6 | 51.6 | 9.2 |
| 1 −1 4 | 3.0967 | 28.81 | 2 | 250.6 | 13.6 | 115.8 | 46.3 |
| 0 2 −3 | 3.0950 | 28.82 | 2 | 114.5 | 2.8 | 84.5 | 24.6 |
| 2 2 3 | 3.0928 | 28.84 | 2 | 173.4 | 6.5 | 94.7 | 30.9 |
| 2 0 4 | 3.0817 | 28.95 | 2 | 218.5 | 10.2 | 11.4 | 0.4 |
| 3 1 1 | 3.0658 | 29.10 | 2 | 440.6 | 41.1 | 171.9 | 100.0 |
| 2 2 −1 | 3.0630 | 29.13 | 2 | 256.6 | 13.9 | 15.6 | 0.8 |
| 1 3 2 | 3.0510 | 29.25 | 2 | 300.0 | 18.9 | 91.1 | 27.8 |
| 3 −1 0 | 3.0400 | 29.36 | 2 | 209.2 | 9.1 | 44.0 | 6.4 |
| 0 1 −4 | 3.0369 | 29.39 | 2 | 97.2 | 2.0 | 55.0 | 10.1 |
| 3 1 2 | 3.0138 | 29.62 | 2 | 146.0 | 4.4 | 56.3 | 10.4 |
| 1 2 4 | 3.0036 | 29.72 | 2 | 565.3 | 64.8 | 152.7 | 75.8 |
| 0 2 4 | 2.9858 | 29.90 | 2 | 158.1 | 5.0 | 73.3 | 17.3 |
| 3 −1 2 | 2.9697 | 30.07 | 2 | 63.2 | 0.8 | 48.0 | 7.3 |
| −1 1 4 | 2.9461 | 30.31 | 2 | 266.5 | 13.8 | 67.1 | 14.1 |
| 2 0 −3 | 2.9278 | 30.51 | 2 | 245.1 | 11.5 | 31.4 | 3.1 |
| 3 0 −1 | 2.9207 | 30.58 | 2 | 341.3 | 22.2 | 63.3 | 12.3 |
| −2 1 3 | 2.9079 | 30.72 | 2 | 458.4 | 39.7 | 125.6 | 48.2 |
| −3 1 1 | 2.8588 | 31.26 | 2 | 190.1 | 6.6 | 63.0 | 11.7 |
| 2 −1 4 | 2.8566 | 31.29 | 2 | 278.3 | 14.1 | 68.8 | 14.0 |
| 2 −2 3 | 2.8417 | 31.46 | 2 | 276.8 | 13.7 | 46.4 | 6.3 |
| 1 2 −3 | 2.7920 | 32.03 | 2 | 284.5 | 14.0 | 25.0 | 1.8 |
| 2 −3 0 | 2.7643 | 32.36 | 2 | 229.1 | 8.9 | 75.8 | 15.9 |
| 3 1 −1 | 2.7475 | 32.56 | 2 | 194.4 | 6.3 | 72.1 | 14.2 |
| 1 1 5 | 2.7454 | 32.59 | 2 | 64.2 | 0.7 | 53.6 | 7.9 |
| 3 −1 3 | 2.7449 | 32.60 | 2 | 134.1 | 3.0 | 62.4 | 10.7 |
| 2 3 1 | 2.7335 | 32.74 | 2 | 342.3 | 19.3 | 54.1 | 7.9 |
| 1 1 −4 | 2.7219 | 32.88 | 2 | 312.2 | 15.9 | 85.1 | 19.5 |
| 3 −2 1 | 2.7197 | 32.91 | 2 | 251.0 | 10.3 | 91.7 | 22.6 |
| −1 2 4 | 2.7127 | 32.99 | 2 | 165.0 | 4.4 | 60.8 | 9.9 |
| 3 −2 0 | 2.7121 | 33.00 | 2 | 225.4 | 8.2 | 13.1 | 0.5 |
| 2 −3 1 | 2.7121 | 33.00 | 2 | 189.7 | 5.8 | 57.6 | 8.9 |
| −2 3 1 | 2.7023 | 33.12 | 2 | 151.4 | 3.7 | 67.4 | 12.1 |
| 3 2 1 | 2.6964 | 33.20 | 2 | 213.0 | 7.2 | 60.7 | 9.7 |
| 0 0 5 | 2.6772 | 33.44 | 2 | 111.9 | 2.0 | 59.3 | 9.2 |
| 2 3 0 | 2.6522 | 33.77 | 2 | 312.7 | 15.0 | 74.4 | 14.2 |
| −3 2 1 | 2.6006 | 34.46 | 2 | 236.2 | 8.2 | 13.1 | 0.4 |
| 2 0 5 | 2.5965 | 34.51 | 2 | 216.7 | 6.9 | 66.5 | 10.9 |
| 1 −1 5 | 2.5553 | 35.09 | 2 | 298.8 | 12.6 | 76.0 | 13.8 |
| 0 2 5 | 2.5164 | 35.65 | 2 | 254.1 | 8.8 | 19.6 | 0.9 |
| 2 0 −4 | 2.4774 | 36.23 | 2 | 222.5 | 6.5 | 84.4 | 16.0 |
| 3 −1 4 | 2.4752 | 36.26 | 2 | 182.1 | 4.4 | 58.5 | 7.7 |
| 2 −1 5 | 2.4412 | 36.79 | 2 | 239.1 | 7.3 | 51.7 | 5.8 |
| 1 4 1 | 2.4181 | 37.15 | 2 | 188.2 | 4.4 | 56.3 | 6.8 |
| 4 0 2 | 2.4057 | 37.35 | 2 | 267.5 | 8.8 | 38.4 | 3.1 |
| 2 2 −3 | 2.3933 | 37.55 | 2 | 158.9 | 3.1 | 75.7 | 12.1 |
| 1 4 2 | 2.3890 | 37.62 | 2 | 179.6 | 3.9 | 68.6 | 9.9 |
| 0 4 −1 | 2.3733 | 37.88 | 2 | 260.8 | 8.1 | 11.0 | 0.3 |
| 4 −1 1 | 2.3629 | 38.05 | 2 | 256.7 | 7.8 | 28.7 | 1.7 |
| 2 −3 3 | 2.3596 | 38.11 | 2 | 334.6 | 13.2 | 35.0 | 2.5 |
| −1 4 2 | 2.3434 | 38.38 | 2 | 164.8 | 3.2 | 70.6 | 10.1 |
| 4 −1 2 | 2.3333 | 38.55 | 2 | 291.1 | 9.7 | 20.0 | 0.8 |
| 3 0 5 | 2.3166 | 38.84 | 2 | 278.8 | 8.8 | 71.3 | 10.1 |
| 1 3 −3 | 2.3133 | 38.90 | 2 | 265.0 | 7.9 | 27.1 | 1.4 |
| 3 3 1 | 2.2998 | 39.14 | 2 | 272.8 | 8.3 | 28.6 | 1.6 |
| 1 0 6 | 2.2911 | 39.29 | 2 | 269.2 | 8.0 | 34.4 | 2.3 |
| 0 2 −5 | 2.2215 | 40.58 | 2 | 265.0 | 7.2 | 45.4 | 3.8 |
| 2 −4 1 | 2.1946 | 41.10 | 2 | 208.6 | 4.3 | 61.7 | 6.8 |
| −2 4 3 | 2.0190 | 44.86 | 2 | 231.6 | 4.4 | 100.2 | 15.4 |
| −3 3 3 | 2.0138 | 44.98 | 2 | 378.0 | 11.6 | 41.1 | 2.6 |
| 3 1 −4 | 1.9791 | 45.81 | 2 | 253.7 | 5.0 | 67.6 | 6.8 |
| 2 −4 3 | 1.9774 | 45.85 | 2 | 221.8 | 3.8 | 90.6 | 12.2 |
| 3 3 −2 | 1.9674 | 46.10 | 2 | 113.9 | 1.0 | 68.3 | 6.8 |
| −1 5 1 | 1.9641 | 46.18 | 2 | 299.9 | 6.9 | 22.7 | 0.8 |
| 3 4 1 | 1.9575 | 46.35 | 2 | 171.3 | 2.2 | 101.7 | 15.0 |
| 2 4 −2 | 1.9246 | 47.19 | 2 | 189.2 | 2.6 | 78.5 | 8.7 |
| 0 0 7 | 1.9123 | 47.51 | 2 | 291.4 | 6.1 | 69.9 | 6.8 |
| 1 −4 4 | 1.8861 | 48.21 | 2 | 192.7 | 2.6 | 95.9 | 12.5 |
| 3 4 4 | 1.8717 | 48.61 | 2 | 313.7 | 6.7 | 51.9 | 3.6 |
| 3 1 7 | 1.8379 | 49.56 | 2 | 149.4 | 1.5 | 83.5 | 9.0 |
| 2 −4 4 | 1.8363 | 49.60 | 2 | 172.6 | 1.9 | 76.7 | 7.6 |
| 3 −3 5 | 1.8164 | 50.18 | 2 | 146.1 | 1.4 | 74.6 | 7.1 |
| 5 −2 1 | 1.8152 | 50.22 | 2 | 139.9 | 1.2 | 74.3 | 7.0 |
| 2 5 3 | 1.8136 | 50.27 | 2 | 216.5 | 3.0 | 75.8 | 7.3 |
| −5 1 1 | 1.8049 | 50.53 | 2 | 258.2 | 4.2 | 84.3 | 8.9 |
| 4 3 5 | 1.7783 | 51.34 | 2 | 320.9 | 6.2 | 130.1 | 20.7 |
| −1 5 4 | 1.7672 | 51.68 | 2 | 151.1 | 1.4 | 82.3 | 8.2 |
| 5 0 5 | 1.7418 | 52.49 | 2 | 170.6 | 1.7 | 90.0 | 9.6 |
| 4 2 −3 | 1.7292 | 52.90 | 2 | 246.1 | 3.4 | 98.3 | 11.3 |
| 5 0 −2 | 1.7189 | 53.25 | 2 | 259.1 | 3.7 | 104.7 | 12.6 |
| 0 1 8 | 1.6915 | 54.18 | 2 | 217.5 | 2.5 | 92.1 | 9.5 |
| −1 3 7 | 1.6859 | 54.37 | 2 | 372.7 | 7.4 | 131.8 | 19.4 |
| 0 6 0 | 1.6512 | 55.62 | 2 | 155.7 | 1.2 | 87.0 | 8.1 |
| 1 6 1 | 1.6391 | 56.06 | 2 | 282.0 | 3.9 | 82.5 | 7.2 |
| −1 6 3 | 1.5949 | 57.76 | 2 | 185.2 | 1.6 | 91.3 | 8.4 |
| 2 5 −3 | 1.5536 | 59.45 | 2 | 158.1 | 1.1 | 86.3 | 7.2 |
| 2 3 −6 | 1.5312 | 60.41 | 2 | 173.3 | 1.3 | 85.5 | 6.9 |

### Limits

As a test, six supercells were drawn from the harmonic phonons' own distribution of displacements, with zero-point motion. This is the rms force that the harmonic constants miss in them, as a share of the whole, at the first of 100, 300 and 600 K where it passes 40%. A large share need not shift an element's mean frequency much.

| T (K) | All atoms of S8 | Cl | K | Zn | Cs | Au | Tl |
| --- | --- | --- | --- | --- | --- | --- | --- |
| 300 | 40% | 40% | 57% | 36% | 53% | 33% | 47% |
| 600 | 66% | 67% | 94% | 50% | 64% | 50% | 55% |

Texture, absorption, anomalous scattering and diffuse scattering are left out. With the force constants interpolated between the supercell's own wave vectors, S8 has imaginary modes down to 0.01i THz, which are left out of any sum that meets them. They may be artefacts of that interpolation. In S8 66% of the rms force at 600 K isn't harmonic, so its values at that temperature and above are rough. For K in S8 57% of the rms force isn't harmonic at 300 K, so that element's motion is rough from there. No separate long-range electric term is added to the phonons, so the splitting of longitudinal from transverse optical modes is missing at Γ and rough near it.

The expansion behind the warm cell proved to hang on the size of the strains used to find it, so that cell and its lines' angles are rough.
